# Simulated properties of Na3Hg2HN6O19, polymorph S35

The nominal charges in Na3Hg2HN6O19 are Na +1, Hg +2, H +1, N +5 and O -2. A structure search gave the polymorphs and their orderings their names. “The learned potential” is the interatomic potential of that search. These logs supplement a report on the compound, whose other calculations supply the inputs that aren't derived here.

S35, an ordered state, as relaxed in r²SCAN+rVV10 with no U, in fractional coordinates:
P1; a 7.989, b 8.072, c 11.725, α 91.0, β 90.5, γ 91.5
Na 0.868 0.195 0.993
Na 0.058 0.392 0.439
Na 0.073 0.441 0.738
Na 0.553 0.057 0.441
Na 0.760 0.762 0.174
Na 0.558 0.132 0.741
Hg 0.245 0.782 0.972
Hg 0.967 0.891 0.430
Hg 0.357 0.336 0.209
Hg 0.494 0.653 0.732
H 0.692 0.754 0.411
H 0.328 0.502 0.880
N 0.864 0.162 0.624
N 0.658 0.856 0.926
N 0.017 0.158 0.217
N 0.164 0.644 0.229
N 0.706 0.424 0.316
N 0.377 0.365 0.552
N 0.260 0.898 0.578
N 0.808 0.613 0.633
N 0.221 0.093 0.840
N 0.930 0.551 0.994
N 0.528 0.311 0.988
N 0.402 0.956 0.183
O 0.507 0.343 0.610
O 0.224 0.915 0.470
O 0.350 0.005 0.855
O 0.922 0.584 0.565
O 0.962 0.705 0.979
O 0.587 0.257 0.079
O 0.688 0.284 0.354
O 0.311 0.994 0.099
O 0.676 0.898 0.824
O 0.758 0.051 0.595
O 0.081 0.771 0.227
O 0.073 0.151 0.317
O 0.898 0.071 0.183
O 0.220 0.583 0.136
O 0.840 0.249 0.711
O 0.584 0.720 0.947
O 0.821 0.592 0.736
O 0.153 0.860 0.646
O 0.997 0.444 0.932
O 0.233 0.210 0.774
O 0.464 0.820 0.191
O 0.612 0.309 0.899
O 0.342 0.272 0.468
O 0.843 0.499 0.318
O 0.426 0.065 0.261
O 0.581 0.499 0.273
O 0.412 0.921 0.603
O 0.281 0.481 0.577
O 0.669 0.668 0.592
O 0.090 0.057 0.892
O 0.382 0.368 0.989
O 0.833 0.511 0.070
O 0.731 0.852 0.371
O 0.289 0.594 0.833
O 0.198 0.573 0.320
O 0.993 0.184 0.565
O 0.086 0.259 0.149
O 0.710 0.946 0.006
Na has 6 to 9 O at 2.31–2.85 Å (uncounted ones from 2.86); Hg has 2 to 7 O at 2.02–2.65 Å (uncounted ones from 2.63); H has 1 O at 0.97–0.99 Å; N has 3 O at 1.22–1.30 Å.
By those neighbours, the Na polyhedra share corners and edges with one another and form a three-dimensional network; the Hg polyhedra share corners with one another and form isolated groups; no two H share an anion; no two N share an anion. All the bonds between cations and anions together form a three-dimensional network.

A calculation below may use another cell or other axes, or relax the structure again.

## Inelastic neutron scattering of polymorph S35

The phonons here are calculated in the learned interatomic potential that was used for the structure search.

A neutron that creates a phonon loses that phonon's energy, so the scattering at each momentum transfer Q maps the spectrum. For one mode of angular frequency ω and eigenvector e, the strength is |Σ b·exp(−Q·U·Q/2)·(Q·e)/√m|²·(n + 1)·ħ/(2ω). Σ runs over the primitive cell's N atoms, b is the natural element's coherent scattering length in pymatgen's table, U the atom's mean square displacement, m its mass and n the mode's occupation. The dynamical matrix is taken at Q with the atoms' positions in its phases, so e already holds the phase factor through which the atoms interfere. S(Q, E) is the sum of the strengths in an energy bin, averaged over the directions of Q, and divided by N and by the bin's width. Modes under 0.1 THz are left out.

### Polymorph S35

The phonons are the learned potential's, from a supercell of 3472 atoms. In each of 40 shells of Q, 0.25 1/Å thick, 100 vectors were drawn at random. The table gives S(Q, E) in thousandths of fm² per meV and atom, averaged over ranges of Q in 1/Å. Empty rows are skipped. Below the optical modes the scattering comes from few of the vectors, and is the least sure. Warming fills the low modes, but its thermal factor also weakens every one-phonon line, so the warm spectrum can lie under the cold one at high energies.

| Energy (meV) | 20 K, Q 0 to 2 | 20 K, Q 2 to 4 | 20 K, Q 4 to 6 | 20 K, Q 6 to 8 | 20 K, Q 8 to 10 | 300 K, Q 2 to 10 |
| --- | --- | --- | --- | --- | --- | --- |
| 0.0 to 2.6 | 13.3 | 56.5 | 161.5 | 322.8 | 399.1 | 621.8 |
| 2.6 to 5.2 | 15.1 | 107.9 | 290.9 | 552.7 | 693.9 | 746.0 |
| 5.2 to 7.8 | 16.1 | 95.8 | 250.9 | 469.9 | 575.0 | 413.4 |
| 7.8 to 10.4 | 17.6 | 90.6 | 230.5 | 415.6 | 499.1 | 272.2 |
| 10.4 to 13.0 | 14.4 | 68.1 | 174.7 | 315.4 | 374.5 | 169.9 |
| 13.0 to 15.6 | 12.8 | 61.7 | 152.3 | 273.0 | 331.1 | 128.5 |
| 15.6 to 18.1 | 10.9 | 54.7 | 135.8 | 234.2 | 286.3 | 98.7 |
| 18.1 to 20.7 | 8.8 | 41.6 | 105.1 | 184.8 | 224.7 | 69.9 |
| 20.7 to 23.3 | 6.1 | 26.7 | 73.1 | 123.1 | 150.4 | 44.6 |
| 23.3 to 25.9 | 4.8 | 18.8 | 53.4 | 93.0 | 114.2 | 32.4 |
| 25.9 to 28.5 | 2.4 | 10.5 | 30.0 | 47.5 | 59.3 | 16.3 |
| 28.5 to 31.1 | 2.3 | 7.9 | 23.1 | 38.1 | 46.7 | 12.7 |
| 31.1 to 33.7 | 2.0 | 7.2 | 23.1 | 40.4 | 47.6 | 12.5 |
| 33.7 to 36.3 | 1.4 | 7.6 | 20.3 | 32.3 | 40.5 | 10.5 |
| 36.3 to 38.9 | 0.4 | 1.9 | 6.7 | 11.2 | 12.6 | 3.3 |
| 38.9 to 41.5 | 0.4 | 1.7 | 5.7 | 10.8 | 12.9 | 3.1 |
| 46.7 to 49.3 | 0.2 | 1.6 | 5.1 | 8.1 | 10.1 | 2.9 |
| 59.6 to 62.2 | 1.2 | 6.0 | 8.5 | 7.9 | 5.6 | 1.6 |
| 62.2 to 64.8 | 0.2 | 1.6 | 4.4 | 6.6 | 7.2 | 2.0 |
| 64.8 to 67.4 | 0.0 | 0.0 | 0.0 | 0.0 | 0.1 | 0.0 |
| 70.0 to 72.6 | 0.1 | 1.0 | 3.4 | 4.8 | 7.0 | 1.5 |
| 88.1 to 90.7 | 1.3 | 5.6 | 31.7 | 44.6 | 52.0 | 8.6 |
| 90.7 to 93.3 | 0.7 | 3.0 | 16.6 | 24.9 | 28.0 | 4.9 |
| 93.3 to 95.9 | 0.7 | 3.1 | 16.7 | 25.3 | 29.7 | 5.4 |
| 95.9 to 98.5 | 0.1 | 0.5 | 2.6 | 4.1 | 4.9 | 0.9 |
| 98.5 to 101.1 | 0.3 | 5.2 | 15.8 | 25.5 | 35.8 | 6.3 |
| 101.1 to 103.7 | 0.8 | 12.3 | 36.7 | 59.5 | 85.1 | 16.5 |
| 103.7 to 106.3 | 0.2 | 3.5 | 10.3 | 15.8 | 24.4 | 4.4 |
| 108.9 to 111.5 | 0.7 | 3.9 | 7.8 | 10.1 | 9.4 | 3.5 |
| 124.4 to 127.0 | 0.6 | 3.4 | 5.9 | 6.3 | 5.9 | 1.5 |
| 127.0 to 129.6 | 0.1 | 0.5 | 1.4 | 2.3 | 3.2 | 0.6 |
| 129.6 to 132.2 | 0.4 | 1.6 | 4.5 | 6.8 | 8.9 | 1.5 |
| 132.2 to 134.8 | 1.5 | 4.4 | 15.7 | 22.9 | 30.4 | 5.2 |
| 140.0 to 142.6 | 0.6 | 3.3 | 6.4 | 8.6 | 8.1 | 2.8 |
| 160.7 to 163.3 | 0.1 | 1.3 | 2.2 | 4.2 | 7.3 | 1.2 |
| 163.3 to 165.9 | 0.3 | 3.4 | 5.4 | 10.2 | 18.0 | 2.9 |
| 165.9 to 168.5 | 0.4 | 4.8 | 7.2 | 12.6 | 23.0 | 3.8 |
| 168.5 to 171.1 | 0.3 | 3.8 | 5.8 | 10.1 | 18.0 | 3.0 |
| 171.1 to 173.7 | 0.3 | 4.3 | 6.4 | 11.2 | 20.3 | 3.4 |
| 173.7 to 176.3 | 0.2 | 2.4 | 3.6 | 7.1 | 11.5 | 2.1 |
| 176.3 to 178.9 | 0.0 | 0.4 | 0.7 | 1.0 | 2.0 | 0.3 |
| 178.9 to 181.5 | 0.3 | 4.4 | 6.2 | 12.5 | 20.5 | 3.6 |
| 181.5 to 184.1 | 0.2 | 3.3 | 5.0 | 8.8 | 16.5 | 2.7 |
| 184.1 to 186.7 | 0.2 | 3.1 | 4.6 | 8.4 | 14.6 | 2.4 |
| 186.7 to 189.2 | 0.2 | 2.7 | 4.4 | 7.2 | 13.6 | 2.2 |
| 189.2 to 191.8 | 0.2 | 3.3 | 5.1 | 8.4 | 15.7 | 2.5 |
| 191.8 to 194.4 | 0.1 | 1.5 | 2.2 | 3.9 | 7.1 | 1.1 |
| 422.6 to 425.2 | 0.2 | 1.0 | 2.2 | 3.3 | 3.9 | 1.0 |
| 464.0 to 466.6 | 0.2 | 0.8 | 1.6 | 2.6 | 2.4 | 0.5 |

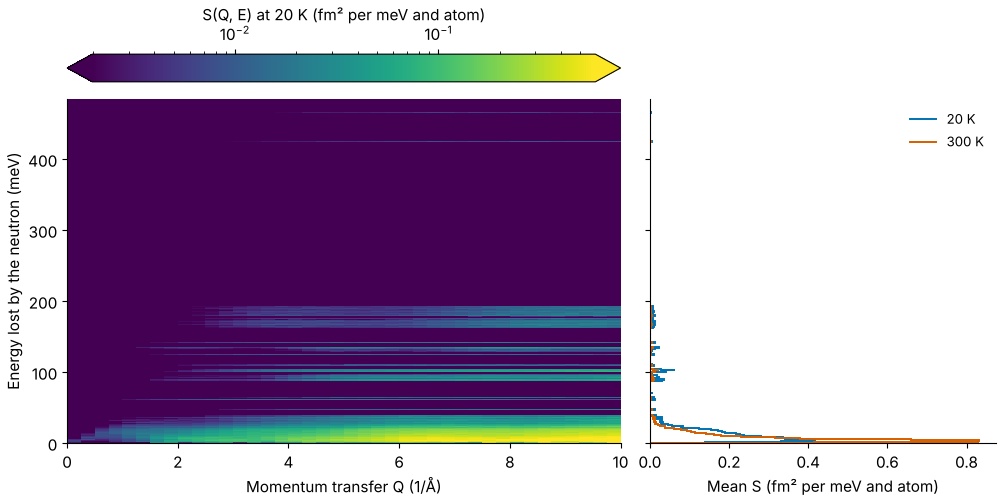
The coherent one-phonon scattering by a powder of S35 at 20 K (left, on a logarithmic scale), and its mean over Q from 2 to 10 1/Å at two temperatures (right). The speckle comes from sampling 100 vectors in each shell of Q.

These are the peaks of the mean spectrum at 20 K. A peak is a bin, 1.30 meV wide, that stands over three combined standard errors above the dip between it and any higher one. The search starts after the first bin that lies wholly above 0.1 THz, and at most the ten highest are listed.

| Energy (meV) | THz | S (fm² per meV and atom) | Standard error of S over ten batches of directions |
| --- | --- | --- | --- |
| 3.2 | 0.78 | 0.4174 | ±0.0072 |
| 7.1 | 1.72 | 0.3564 | ±0.0028 |
| 24.0 | 5.80 | 0.0834 | ±0.0008 |
| 29.2 | 7.05 | 0.0329 | ±0.0006 |
| 33.1 | 7.99 | 0.0296 | ±0.0007 |
| 35.6 | 8.62 | 0.0314 | ±0.0005 |
| 90.1 | 21.78 | 0.0366 | ±0.0004 |
| 100.5 | 24.29 | 0.0412 | ±0.0008 |
| 103.0 | 24.92 | 0.0634 | ±0.0006 |
| 134.2 | 32.44 | 0.0241 | ±0.0002 |

### Limits

As a test, six supercells were drawn from the harmonic phonons' own distribution of displacements, with zero-point motion. This is the rms force that the harmonic constants miss in them, as a share of the whole, at the first of 100, 300 and 600 K where it passes 40%. The test's supercell is smaller than the phonons', and has harmonic constants of its own. A large share need not shift an element's mean frequency much.

| T (K) | All atoms of S35 | H | N | O | Na | Hg |
| --- | --- | --- | --- | --- | --- | --- |
| 100 | 31% | 61% | 22% | 34% | 35% | 28% |
| 300 | 48% | 60% | 29% | 57% | 79% | 46% |

The bars cover the sampling alone. Incoherent scattering, absorption, scattering by several phonons and the modes' widths are left out, as is which Q and E an instrument can reach. With the force constants interpolated between the supercell's own wave vectors, S35 has imaginary modes down to 0.19i THz, which are left out of any sum that meets them. At q = (−1/18, 1/18, 1/9) in the conventional cell's reciprocal axes, interpolation gives 0.19i THz, and a supercell that holds that wave vector gives 0.19 THz. So that mode is an artefact of the interpolation. In S35 48% of the rms force at 300 K isn't harmonic, so its values at that temperature and above are rough. For H in S35 61% of the rms force isn't harmonic at 100 K, so that element's motion is rough from there. No separate long-range electric term is added to the phonons, so the splitting of longitudinal from transverse optical modes is missing at Γ and rough near it. Neutrons are strongly absorbed by natural Hg, and that absorption is left out. Ordinary hydrogen scatters mostly incoherently, so a measured spectrum would follow its own motion instead.

## Powder patterns and thermal motion of polymorph S35

DFT here is VASP in r²SCAN+rVV10.

The phonons here are calculated in the learned interatomic potential that was used for the structure search.

A powder pattern is how a laboratory would recognise the phase. The lines' places follow from the cell by Bragg's law, λ = 2d sin θ, and their strengths from the structure factor F = Σ f·exp(−2π² g·U·g)·exp(2πi g·r), summed over the atoms. Here g is the reciprocal vector of length 1/d, r an atom's place, U its tensor of mean square displacements, and f its scattering strength. For X-rays f starts at the atomic number and falls with sin θ/λ, and for neutrons it's a fixed length, which doesn't grow with the atomic number. Both come from standard tables for neutral, natural atoms. The wavelength is set to λ = 1.5406 Å (copper Kα₁) throughout.

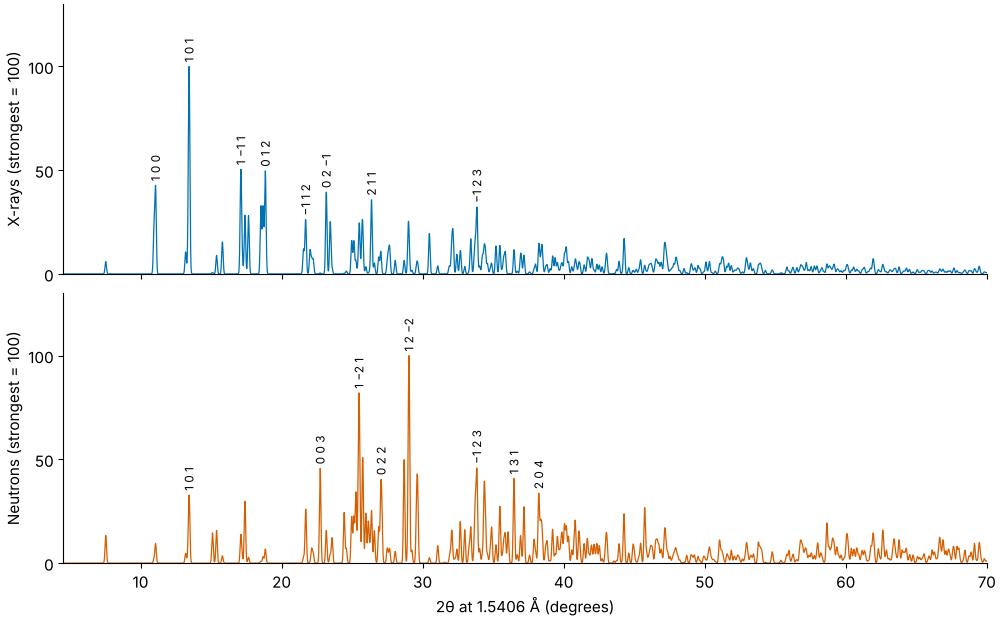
The calculated powder pattern of S35, for X-rays (top) and neutrons (bottom). Lines are given a full width of 0.12°, and some strong peaks are labelled, in the conventional cell of S35, by the reflection that adds the most at their top.

### Polymorph S35

DFT's static cell, in P1, has a = 7.989, b = 8.072 and c = 11.725 Å, with α = 91.0°, β = 90.5° and γ = 91.5°. No thermal expansion could be calculated for it, so that cell is used, and a warm sample's lines would shift.

#### Thermal motion

An atom of mass m has U = Σ E·e·e*/(m·ω²), averaged over the mesh's wave vectors and summed over the branches, where E is a mode's energy with its zero-point part and e the atom's part of its eigenvector. These come from the learned potential's harmonic phonons, on a mesh of 8×8×6. A finite mesh misses a little of the longest waves' motion. At 300 K the distinct sites have the following, in Å², with B = 8π²U for the mean.

| Element and Wyckoff letter | x | y | z | Least U | Middle | Greatest | Mean U | B |
| --- | --- | --- | --- | --- | --- | --- | --- | --- |
| H a | 0.6921 | 0.7537 | 0.4106 | 0.0295 | 0.0519 | 0.1850 | 0.0888 | 7.01 |
| H a | 0.3276 | 0.5017 | 0.8802 | 0.0285 | 0.0381 | 0.0433 | 0.0366 | 2.89 |
| N a | 0.8638 | 0.1615 | 0.6237 | 0.0198 | 0.0234 | 0.0279 | 0.0237 | 1.87 |
| N a | 0.6576 | 0.8557 | 0.9261 | 0.0196 | 0.0214 | 0.0547 | 0.0319 | 2.52 |
| N a | 0.0170 | 0.1578 | 0.2171 | 0.0205 | 0.0244 | 0.0287 | 0.0246 | 1.94 |
| N a | 0.1643 | 0.6441 | 0.2288 | 0.0213 | 0.0249 | 0.0304 | 0.0256 | 2.02 |
| N a | 0.7059 | 0.4241 | 0.3159 | 0.0223 | 0.0272 | 0.0337 | 0.0277 | 2.19 |
| N a | 0.3773 | 0.3648 | 0.5516 | 0.0216 | 0.0255 | 0.0362 | 0.0278 | 2.19 |
| N a | 0.2603 | 0.8979 | 0.5777 | 0.0196 | 0.0268 | 0.0360 | 0.0275 | 2.17 |
| N a | 0.8078 | 0.6129 | 0.6329 | 0.0185 | 0.0286 | 0.0448 | 0.0306 | 2.42 |
| N a | 0.2208 | 0.0928 | 0.8404 | 0.0208 | 0.0240 | 0.0288 | 0.0246 | 1.94 |
| N a | 0.9303 | 0.5509 | 0.9936 | 0.0197 | 0.0251 | 0.0409 | 0.0285 | 2.25 |
| N a | 0.5277 | 0.3112 | 0.9880 | 0.0181 | 0.0246 | 0.0302 | 0.0243 | 1.92 |
| N a | 0.4022 | 0.9559 | 0.1834 | 0.0218 | 0.0269 | 0.0338 | 0.0275 | 2.17 |
| O a | 0.5066 | 0.3431 | 0.6097 | 0.0225 | 0.0369 | 0.0704 | 0.0433 | 3.42 |
| O a | 0.2241 | 0.9152 | 0.4704 | 0.0213 | 0.0294 | 0.0468 | 0.0325 | 2.57 |
| O a | 0.3495 | 0.0049 | 0.8550 | 0.0209 | 0.0309 | 0.0442 | 0.0320 | 2.53 |
| O a | 0.9219 | 0.5840 | 0.5653 | 0.0208 | 0.0487 | 0.1056 | 0.0584 | 4.61 |
| O a | 0.9615 | 0.7047 | 0.9786 | 0.0243 | 0.0248 | 0.1067 | 0.0519 | 4.10 |
| O a | 0.5868 | 0.2567 | 0.0788 | 0.0283 | 0.0335 | 0.0413 | 0.0343 | 2.71 |
| O a | 0.6877 | 0.2836 | 0.3544 | 0.0276 | 0.0510 | 0.1313 | 0.0700 | 5.52 |
| O a | 0.3113 | 0.9939 | 0.0989 | 0.0232 | 0.0273 | 0.0634 | 0.0380 | 3.00 |
| O a | 0.6760 | 0.8982 | 0.8242 | 0.0241 | 0.0523 | 0.0557 | 0.0440 | 3.48 |
| O a | 0.7577 | 0.0508 | 0.5948 | 0.0189 | 0.0320 | 0.0490 | 0.0333 | 2.63 |
| O a | 0.0814 | 0.7714 | 0.2269 | 0.0224 | 0.0457 | 0.0493 | 0.0391 | 3.09 |
| O a | 0.0730 | 0.1515 | 0.3170 | 0.0218 | 0.0365 | 0.0563 | 0.0382 | 3.02 |
| O a | 0.8976 | 0.0708 | 0.1828 | 0.0245 | 0.0430 | 0.0853 | 0.0510 | 4.03 |
| O a | 0.2200 | 0.5834 | 0.1364 | 0.0222 | 0.0269 | 0.0377 | 0.0289 | 2.28 |
| O a | 0.8402 | 0.2487 | 0.7105 | 0.0193 | 0.0270 | 0.0709 | 0.0391 | 3.08 |
| O a | 0.5838 | 0.7198 | 0.9473 | 0.0208 | 0.0435 | 0.0790 | 0.0478 | 3.77 |
| O a | 0.8210 | 0.5920 | 0.7361 | 0.0227 | 0.0441 | 0.0741 | 0.0470 | 3.71 |
| O a | 0.1526 | 0.8601 | 0.6461 | 0.0259 | 0.0323 | 0.0861 | 0.0481 | 3.80 |
| O a | 0.9967 | 0.4443 | 0.9322 | 0.0264 | 0.0371 | 0.0428 | 0.0354 | 2.79 |
| O a | 0.2334 | 0.2102 | 0.7739 | 0.0216 | 0.0480 | 0.0549 | 0.0415 | 3.28 |
| O a | 0.4639 | 0.8196 | 0.1907 | 0.0227 | 0.0311 | 0.0913 | 0.0484 | 3.82 |
| O a | 0.6120 | 0.3090 | 0.8992 | 0.0182 | 0.0320 | 0.0532 | 0.0345 | 2.72 |
| O a | 0.3417 | 0.2719 | 0.4680 | 0.0248 | 0.0377 | 0.0774 | 0.0466 | 3.68 |
| O a | 0.8435 | 0.4995 | 0.3182 | 0.0218 | 0.0419 | 0.0936 | 0.0525 | 4.14 |
| O a | 0.4255 | 0.0649 | 0.2609 | 0.0219 | 0.0396 | 0.0618 | 0.0411 | 3.24 |
| O a | 0.5813 | 0.4995 | 0.2725 | 0.0222 | 0.0277 | 0.0827 | 0.0442 | 3.49 |
| O a | 0.4117 | 0.9212 | 0.6029 | 0.0193 | 0.0351 | 0.0545 | 0.0363 | 2.87 |
| O a | 0.2808 | 0.4809 | 0.5771 | 0.0234 | 0.0311 | 0.0431 | 0.0325 | 2.57 |
| O a | 0.6688 | 0.6676 | 0.5922 | 0.0276 | 0.0309 | 0.0411 | 0.0332 | 2.62 |
| O a | 0.0901 | 0.0567 | 0.8918 | 0.0230 | 0.0422 | 0.0490 | 0.0381 | 3.01 |
| O a | 0.3822 | 0.3681 | 0.9888 | 0.0221 | 0.0312 | 0.0529 | 0.0354 | 2.79 |
| O a | 0.8326 | 0.5107 | 0.0705 | 0.0327 | 0.0459 | 0.0517 | 0.0435 | 3.43 |
| O a | 0.7305 | 0.8518 | 0.3712 | 0.0219 | 0.0244 | 0.0388 | 0.0284 | 2.24 |
| O a | 0.2887 | 0.5939 | 0.8332 | 0.0187 | 0.0229 | 0.0255 | 0.0224 | 1.77 |
| O a | 0.1980 | 0.5730 | 0.3197 | 0.0232 | 0.0327 | 0.0658 | 0.0406 | 3.20 |
| O a | 0.9932 | 0.1836 | 0.5652 | 0.0195 | 0.0373 | 0.0585 | 0.0384 | 3.03 |
| O a | 0.0863 | 0.2589 | 0.1486 | 0.0222 | 0.0344 | 0.0452 | 0.0339 | 2.68 |
| O a | 0.7104 | 0.9459 | 0.0059 | 0.0191 | 0.0436 | 0.0772 | 0.0467 | 3.68 |
| Na a | 0.8677 | 0.1948 | 0.9927 | 0.0239 | 0.0341 | 0.0388 | 0.0322 | 2.55 |
| Na a | 0.0577 | 0.3917 | 0.4389 | 0.0212 | 0.0283 | 0.0309 | 0.0268 | 2.12 |
| Na a | 0.0734 | 0.4408 | 0.7381 | 0.0208 | 0.0280 | 0.0308 | 0.0265 | 2.10 |
| Na a | 0.5526 | 0.0571 | 0.4406 | 0.0230 | 0.0260 | 0.0392 | 0.0294 | 2.32 |
| Na a | 0.7604 | 0.7623 | 0.1742 | 0.0292 | 0.0364 | 0.1636 | 0.0764 | 6.03 |
| Na a | 0.5580 | 0.1317 | 0.7407 | 0.0218 | 0.0299 | 0.0311 | 0.0276 | 2.18 |
| Hg a | 0.2455 | 0.7818 | 0.9722 | 0.0174 | 0.0233 | 0.0319 | 0.0242 | 1.91 |
| Hg a | 0.9667 | 0.8910 | 0.4302 | 0.0195 | 0.0241 | 0.0350 | 0.0262 | 2.07 |
| Hg a | 0.3573 | 0.3361 | 0.2090 | 0.0180 | 0.0234 | 0.0272 | 0.0229 | 1.80 |
| Hg a | 0.4937 | 0.6531 | 0.7324 | 0.0193 | 0.0246 | 0.0299 | 0.0246 | 1.94 |

| T (K) | Mean U of H | Mean U of N | Mean U of O | Mean U of Na | Mean U of Hg |
| --- | --- | --- | --- | --- | --- |
| 0 | 0.0211 | 0.0039 | 0.0064 | 0.0058 | 0.0018 |
| 100 | 0.0319 | 0.0101 | 0.0151 | 0.0136 | 0.0083 |
| 200 | 0.0468 | 0.0185 | 0.0278 | 0.0248 | 0.0164 |
| 300 | 0.0627 | 0.0270 | 0.0408 | 0.0365 | 0.0245 |
| 400 | 0.0793 | 0.0356 | 0.0540 | 0.0483 | 0.0326 |
| 600 | 0.1135 | 0.0530 | 0.0805 | 0.0721 | 0.0488 |
| 900 | 0.1661 | 0.0792 | 0.1204 | 0.1079 | 0.0732 |

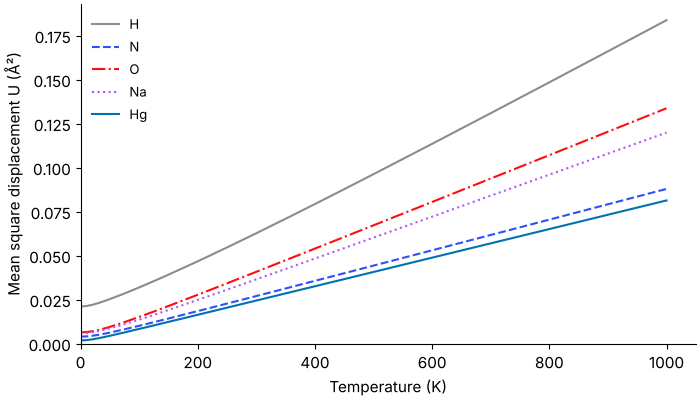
The harmonic mean square displacement along one direction in S35, averaged over directions and over each element's atoms. What remains at 0 K is zero-point motion.

#### The strongest X-ray line, worked through

For 1 0 1, d = 6.5744 Å, so 2θ = 13.46° and sin θ/λ = 0.0761 per Å. Each element's sum is over its atoms in the calculated cell of 62, and holds their phases and thermal factors.

| Element | f (electrons) | Sum, real part | Imaginary part |
| --- | --- | --- | --- |
| H | 0.91 | 1.028 | 1.527 |
| N | 6.51 | −1.074 | −0.285 |
| O | 7.55 | −1.132 | 0.272 |
| Na | 10.16 | 1.608 | −1.149 |
| Hg | 77.60 | −1.349 | 2.142 |

Adding f times each sum gives |F| = 187.0 electrons. The line's strength is |F|² times the number of equivalent reflections, 2, times the Lorentz and polarisation factor (1 + cos²2θ)/(sin²θ·cos θ) = 142.7. Neutrons have the same form without the factor 1 + cos²2θ.

#### Lines

From 2θ = 3.1° to 70°, 553 distinct reflections reach 1% of the strongest for X-rays or for neutrons. These are the 150 strongest. Reflections that overlap are listed apart.

| h k l | d (Å) | 2θ (°) | Equivalents | X-ray F (electrons) | X-ray strength (strongest = 100) | Neutron F (fm) | Neutron strength (strongest = 100) |
| --- | --- | --- | --- | --- | --- | --- | --- |
| 0 0 1 | 11.7226 | 7.54 | 2 | 31.2 | 9.0 | 15.1 | 23.2 |
| 0 1 0 | 8.0676 | 10.96 | 2 | 86.3 | 32.3 | 8.5 | 3.5 |
| 1 0 0 | 7.9864 | 11.07 | 2 | 119.8 | 61.0 | 18.5 | 16.2 |
| 0 1 −1 | 6.7021 | 13.20 | 2 | 73.1 | 15.9 | 15.7 | 8.2 |
| 0 1 1 | 6.5910 | 13.42 | 2 | 141.7 | 57.7 | 24.1 | 18.7 |
| 1 0 1 | 6.5744 | 13.46 | 2 | 187.0 | 100.0 | 35.6 | 40.7 |
| 0 0 2 | 5.8613 | 15.10 | 2 | 21.2 | 1.0 | 31.6 | 25.5 |
| 1 −1 0 | 5.7520 | 15.39 | 2 | 78.6 | 13.4 | 33.5 | 27.5 |
| 1 1 0 | 5.6025 | 15.81 | 2 | 106.1 | 23.2 | 16.2 | 6.1 |
| 1 −1 1 | 5.1775 | 17.11 | 2 | 205.0 | 73.6 | 34.2 | 23.3 |
| −1 1 1 | 5.1503 | 17.20 | 2 | 80.8 | 11.3 | 15.2 | 4.6 |
| 1 1 −1 | 5.0914 | 17.40 | 2 | 158.7 | 42.6 | 51.9 | 52.0 |
| 1 1 1 | 5.0191 | 17.66 | 2 | 160.6 | 42.4 | 16.2 | 4.9 |
| 0 1 −2 | 4.7828 | 18.54 | 2 | 181.5 | 49.0 | 9.5 | 1.5 |
| 1 0 −2 | 4.7445 | 18.69 | 2 | 182.2 | 48.5 | 17.8 | 5.3 |
| 1 0 2 | 4.7063 | 18.84 | 2 | 159.5 | 36.6 | 16.7 | 4.6 |
| 0 1 2 | 4.7021 | 18.86 | 2 | 164.9 | 39.0 | 21.3 | 7.5 |
| 1 −1 2 | 4.1191 | 21.56 | 2 | 127.2 | 17.6 | 19.5 | 4.8 |
| −1 1 2 | 4.0918 | 21.70 | 2 | 170.7 | 31.3 | 41.7 | 21.8 |
| 1 1 −2 | 4.0876 | 21.72 | 2 | 89.6 | 8.6 | 44.4 | 24.7 |
| 0 2 0 | 4.0338 | 22.02 | 2 | 127.3 | 16.9 | 8.1 | 0.8 |
| 1 1 2 | 4.0133 | 22.13 | 2 | 99.2 | 10.1 | 31.4 | 11.9 |
| 2 0 0 | 3.9932 | 22.24 | 2 | 99.4 | 10.1 | 25.9 | 8.1 |
| 0 0 3 | 3.9075 | 22.74 | 2 | 26.9 | 0.7 | 83.4 | 79.7 |
| 0 2 −1 | 3.8355 | 23.17 | 2 | 251.9 | 59.4 | 49.9 | 27.5 |
| 2 0 −1 | 3.7897 | 23.46 | 2 | 193.6 | 34.2 | 16.5 | 2.9 |
| 2 0 1 | 3.7702 | 23.58 | 2 | 64.1 | 3.7 | 44.6 | 21.3 |
| 1 −2 0 | 3.6394 | 24.44 | 2 | 24.0 | 0.5 | 65.4 | 42.6 |
| 2 −1 0 | 3.6169 | 24.59 | 2 | 50.1 | 2.1 | 35.0 | 12.0 |
| 1 2 0 | 3.5630 | 24.97 | 2 | 173.3 | 24.0 | 63.8 | 38.9 |
| 2 1 0 | 3.5419 | 25.12 | 2 | 54.1 | 2.3 | 38.9 | 14.3 |
| 0 1 −3 | 3.5417 | 25.12 | 2 | 164.8 | 21.4 | 50.5 | 24.1 |
| 1 0 −3 | 3.5217 | 25.27 | 2 | 110.8 | 9.6 | 79.6 | 59.2 |
| 1 0 3 | 3.4982 | 25.44 | 2 | 90.9 | 6.4 | 72.8 | 49.0 |
| 0 1 3 | 3.4923 | 25.49 | 2 | 76.8 | 4.5 | 59.1 | 32.1 |
| 1 −2 1 | 3.4879 | 25.52 | 2 | 201.1 | 30.9 | 100.6 | 92.8 |
| −1 2 1 | 3.4637 | 25.70 | 2 | 169.4 | 21.6 | 40.2 | 14.7 |
| 2 −1 1 | 3.4564 | 25.75 | 2 | 67.1 | 3.4 | 46.7 | 19.6 |
| −2 1 1 | 3.4558 | 25.76 | 2 | 170.8 | 21.9 | 82.5 | 61.3 |
| 1 2 −1 | 3.4278 | 25.97 | 2 | 84.5 | 5.3 | 68.8 | 42.0 |
| 2 1 −1 | 3.4051 | 26.15 | 2 | 27.6 | 0.6 | 62.6 | 34.4 |
| 1 2 1 | 3.3906 | 26.26 | 2 | 53.2 | 2.0 | 35.6 | 11.0 |
| 2 1 1 | 3.3762 | 26.38 | 2 | 274.6 | 53.7 | 70.9 | 43.3 |
| 0 2 −2 | 3.3510 | 26.58 | 2 | 106.0 | 7.9 | 56.7 | 27.3 |
| 2 0 −2 | 3.3132 | 26.89 | 2 | 133.0 | 12.1 | 59.9 | 29.8 |
| 0 2 2 | 3.2955 | 27.04 | 2 | 154.8 | 16.2 | 79.1 | 51.4 |
| 2 0 2 | 3.2872 | 27.10 | 2 | 6.3 | 0.0 | 66.8 | 36.5 |
| 1 −1 3 | 3.2423 | 27.49 | 2 | 101.3 | 6.7 | 38.0 | 11.5 |
| 1 1 −3 | 3.2330 | 27.57 | 2 | 135.7 | 12.0 | 21.9 | 3.8 |
| −1 1 3 | 3.2223 | 27.66 | 2 | 167.5 | 18.1 | 38.4 | 11.6 |
| 1 1 3 | 3.1777 | 28.06 | 2 | 125.0 | 9.8 | 36.1 | 10.0 |
| 1 −2 2 | 3.1090 | 28.69 | 2 | 128.2 | 9.8 | 108.9 | 87.1 |
| 2 −1 2 | 3.0785 | 28.98 | 2 | 200.4 | 23.4 | 9.4 | 0.6 |
| −2 1 2 | 3.0775 | 28.99 | 2 | 82.8 | 4.0 | 63.7 | 29.2 |
| −1 2 2 | 3.0750 | 29.02 | 2 | 101.9 | 6.0 | 92.9 | 62.0 |
| 1 2 −2 | 3.0714 | 29.05 | 2 | 134.6 | 10.5 | 118.1 | 100.0 |
| 2 1 −2 | 3.0523 | 29.24 | 2 | 68.8 | 2.7 | 39.0 | 10.8 |
| 1 2 2 | 3.0185 | 29.57 | 2 | 98.6 | 5.4 | 75.9 | 39.9 |
| 2 1 2 | 3.0110 | 29.65 | 2 | 111.3 | 6.9 | 90.9 | 57.0 |
| 0 0 4 | 2.9306 | 30.48 | 2 | 236.6 | 29.3 | 26.5 | 4.6 |
| 2 −2 0 | 2.8760 | 31.07 | 2 | 107.6 | 5.8 | 48.2 | 14.7 |
| −2 2 1 | 2.7889 | 32.07 | 2 | 205.7 | 19.9 | 66.8 | 26.6 |
| 2 0 3 | 2.7811 | 32.16 | 2 | 203.6 | 19.3 | 15.3 | 1.4 |
| 1 0 −4 | 2.7588 | 32.43 | 2 | 176.5 | 14.3 | 44.7 | 11.7 |
| 0 1 4 | 2.7389 | 32.67 | 2 | 156.3 | 11.0 | 76.4 | 33.6 |
| 2 2 1 | 2.7133 | 32.99 | 2 | 110.6 | 5.4 | 70.6 | 28.2 |
| 0 3 0 | 2.6892 | 33.29 | 2 | 58.4 | 1.5 | 47.8 | 12.7 |
| 1 −2 3 | 2.6796 | 33.41 | 2 | 243.4 | 25.4 | 73.6 | 29.9 |
| 1 2 −3 | 2.6589 | 33.68 | 2 | 150.3 | 9.5 | 49.7 | 13.4 |
| 2 −1 3 | 2.6548 | 33.73 | 2 | 113.5 | 5.4 | 71.5 | 27.7 |
| −2 1 3 | 2.6539 | 33.75 | 2 | 156.9 | 10.3 | 49.9 | 13.5 |
| −1 2 3 | 2.6470 | 33.84 | 2 | 248.3 | 25.8 | 93.6 | 47.2 |
| 2 1 −3 | 2.6446 | 33.87 | 2 | 236.9 | 23.4 | 76.9 | 31.8 |
| 0 3 −1 | 2.6314 | 34.04 | 2 | 118.0 | 5.7 | 48.0 | 12.3 |
| 1 2 3 | 2.6075 | 34.36 | 2 | 182.3 | 13.4 | 104.0 | 56.6 |
| 3 0 −1 | 2.6008 | 34.46 | 2 | 179.2 | 12.9 | 73.2 | 27.9 |
| 1 −3 0 | 2.5691 | 34.89 | 2 | 133.5 | 7.0 | 75.4 | 29.0 |
| 3 −1 0 | 2.5481 | 35.19 | 2 | 187.6 | 13.5 | 48.6 | 11.8 |
| 1 3 0 | 2.5285 | 35.47 | 2 | 234.6 | 20.8 | 98.3 | 47.8 |
| 2 2 2 | 2.5095 | 35.75 | 2 | 164.8 | 10.1 | 46.5 | 10.5 |
| −1 3 1 | 2.5021 | 35.86 | 2 | 201.2 | 14.9 | 68.8 | 22.9 |
| 3 −1 1 | 2.4887 | 36.06 | 2 | 16.8 | 0.1 | 70.2 | 23.6 |
| 1 3 1 | 2.4618 | 36.47 | 2 | 117.1 | 4.9 | 97.6 | 44.8 |
| 3 1 −1 | 2.4598 | 36.50 | 2 | 129.4 | 5.9 | 69.3 | 22.5 |
| 3 0 −2 | 2.4316 | 36.94 | 2 | 166.5 | 9.6 | 67.5 | 20.9 |
| 3 0 2 | 2.4161 | 37.18 | 2 | 199.9 | 13.6 | 102.4 | 47.5 |
| 2 0 −4 | 2.3722 | 37.90 | 2 | 96.2 | 3.0 | 66.2 | 19.2 |
| 1 −3 2 | 2.3656 | 38.01 | 2 | 145.8 | 6.9 | 46.5 | 9.4 |
| 2 0 4 | 2.3531 | 38.22 | 2 | 117.1 | 4.4 | 87.3 | 32.9 |
| 0 2 4 | 2.3510 | 38.25 | 2 | 238.1 | 18.1 | 81.1 | 28.3 |
| 0 0 5 | 2.3445 | 38.36 | 2 | 150.1 | 7.1 | 80.9 | 28.0 |
| −3 1 2 | 2.3389 | 38.46 | 2 | 172.2 | 9.4 | 48.6 | 10.1 |
| 1 3 −2 | 2.3384 | 38.47 | 2 | 145.1 | 6.6 | 54.2 | 12.5 |
| 2 −2 3 | 2.3236 | 38.72 | 2 | 122.6 | 4.7 | 54.8 | 12.7 |
| 3 1 −2 | 2.3175 | 38.83 | 2 | 141.8 | 6.2 | 63.9 | 17.1 |
| 3 1 2 | 2.2949 | 39.22 | 2 | 192.3 | 11.2 | 69.7 | 20.0 |
| 1 2 −4 | 2.2854 | 39.39 | 2 | 198.1 | 11.7 | 43.1 | 7.6 |
| 2 −1 4 | 2.2774 | 39.54 | 2 | 89.4 | 2.4 | 56.9 | 13.1 |
| −1 2 4 | 2.2690 | 39.69 | 2 | 85.4 | 2.1 | 49.2 | 9.7 |
| 0 1 −5 | 2.2623 | 39.81 | 2 | 134.2 | 5.3 | 64.0 | 16.4 |
| 2 −3 0 | 2.2583 | 39.89 | 2 | 94.4 | 2.6 | 51.1 | 10.4 |
| 2 2 3 | 2.2571 | 39.91 | 2 | 114.3 | 3.8 | 48.1 | 9.2 |
| 3 −2 0 | 2.2493 | 40.05 | 2 | 214.5 | 13.3 | 88.1 | 30.7 |
| 1 2 4 | 2.2419 | 40.19 | 2 | 210.6 | 12.7 | 74.5 | 21.9 |
| 0 3 −3 | 2.2340 | 40.34 | 2 | 176.4 | 8.8 | 75.2 | 22.1 |
| 2 −3 1 | 2.2217 | 40.57 | 2 | 135.9 | 5.2 | 53.3 | 11.0 |
| −2 3 1 | 2.2133 | 40.73 | 2 | 100.6 | 2.8 | 59.6 | 13.6 |
| 3 0 −3 | 2.2088 | 40.82 | 2 | 121.1 | 4.1 | 58.3 | 13.0 |
| −3 2 1 | 2.2078 | 40.84 | 2 | 135.1 | 5.0 | 63.5 | 15.4 |
| 3 2 0 | 2.1955 | 41.08 | 2 | 149.1 | 6.1 | 77.7 | 22.9 |
| 3 0 3 | 2.1915 | 41.16 | 2 | 139.6 | 5.3 | 49.1 | 9.1 |
| 1 1 −5 | 2.1771 | 41.44 | 2 | 117.2 | 3.7 | 54.6 | 11.1 |
| −1 1 5 | 2.1661 | 41.66 | 2 | 134.9 | 4.8 | 58.3 | 12.6 |
| 3 2 1 | 2.1514 | 41.96 | 2 | 112.7 | 3.3 | 58.2 | 12.4 |
| 1 1 5 | 2.1488 | 42.01 | 2 | 186.9 | 9.1 | 35.0 | 4.5 |
| 1 3 −3 | 2.1420 | 42.15 | 2 | 103.3 | 2.7 | 65.2 | 15.4 |
| 3 −1 3 | 2.1320 | 42.36 | 2 | 131.0 | 4.4 | 56.8 | 11.6 |
| 3 1 −3 | 2.1241 | 42.53 | 2 | 159.8 | 6.4 | 64.2 | 14.7 |
| −2 3 2 | 2.1001 | 43.04 | 2 | 178.0 | 7.8 | 61.3 | 13.1 |
| 2 −2 4 | 2.0595 | 43.93 | 2 | 197.7 | 9.2 | 69.8 | 16.4 |
| 3 2 2 | 2.0448 | 44.26 | 2 | 176.9 | 7.2 | 61.0 | 12.4 |
| 2 2 −4 | 2.0438 | 44.28 | 2 | 146.5 | 4.9 | 84.3 | 23.6 |
| 0 2 −5 | 2.0430 | 44.30 | 2 | 251.1 | 14.5 | 41.9 | 5.8 |
| 0 4 0 | 2.0169 | 44.91 | 2 | 100.1 | 2.2 | 57.3 | 10.6 |
| 0 4 −1 | 1.9937 | 45.46 | 2 | 209.2 | 9.5 | 72.2 | 16.5 |
| 1 −2 5 | 1.9821 | 45.74 | 2 | 143.5 | 4.4 | 92.0 | 26.5 |
| 0 4 1 | 1.9818 | 45.75 | 2 | 92.2 | 1.8 | 78.4 | 19.3 |
| 2 −3 3 | 1.9640 | 46.19 | 2 | 128.4 | 3.5 | 56.5 | 9.8 |
| −1 2 5 | 1.9600 | 46.28 | 2 | 109.8 | 2.5 | 61.6 | 11.7 |
| 4 −1 0 | 1.9501 | 46.53 | 2 | 187.2 | 7.2 | 66.1 | 13.3 |
| 4 1 0 | 1.9263 | 47.14 | 2 | 247.0 | 12.2 | 77.3 | 17.8 |
| −2 2 5 | 1.8113 | 50.34 | 2 | 222.3 | 8.5 | 65.7 | 11.5 |
| 4 −2 1 | 1.7874 | 51.06 | 2 | 86.2 | 1.2 | 59.9 | 9.3 |
| 2 0 −6 | 1.7609 | 51.88 | 2 | 194.4 | 6.1 | 65.3 | 10.8 |
| 4 1 −4 | 1.6190 | 56.82 | 2 | 178.0 | 4.1 | 68.2 | 10.2 |
| 4 3 −1 | 1.5726 | 58.66 | 2 | 173.7 | 3.7 | 82.7 | 14.3 |
| −1 5 1 | 1.5720 | 58.68 | 2 | 109.2 | 1.4 | 72.5 | 11.0 |
| 5 −1 1 | 1.5598 | 59.19 | 2 | 175.1 | 3.7 | 66.6 | 9.1 |
| 4 −2 4 | 1.5392 | 60.06 | 2 | 110.7 | 1.4 | 73.2 | 10.8 |
| −2 4 4 | 1.5375 | 60.13 | 2 | 189.1 | 4.1 | 80.9 | 13.2 |
| 3 1 6 | 1.5314 | 60.40 | 2 | 149.8 | 2.6 | 67.3 | 9.1 |
| 2 −5 1 | 1.5001 | 61.80 | 2 | 72.2 | 0.6 | 73.7 | 10.5 |
| −4 3 3 | 1.4973 | 61.92 | 2 | 200.9 | 4.4 | 77.4 | 11.5 |
| 4 −1 5 | 1.4964 | 61.97 | 2 | 181.7 | 3.6 | 69.9 | 9.4 |
| 3 −3 5 | 1.4891 | 62.30 | 2 | 166.7 | 3.0 | 78.2 | 11.7 |
| 2 5 0 | 1.4825 | 62.61 | 2 | 165.0 | 2.9 | 83.5 | 13.2 |
| 0 0 8 | 1.4653 | 63.43 | 2 | 143.1 | 2.1 | 90.6 | 15.2 |
| 5 1 −3 | 1.4539 | 63.98 | 2 | 57.1 | 0.3 | 73.8 | 10.0 |
| −2 5 3 | 1.4020 | 66.65 | 2 | 107.7 | 1.1 | 78.0 | 10.5 |
| −5 3 1 | 1.3795 | 67.89 | 2 | 155.1 | 2.1 | 80.6 | 11.0 |

### Limits

As a test, six supercells were drawn from the harmonic phonons' own distribution of displacements, with zero-point motion. This is the rms force that the harmonic constants miss in them, as a share of the whole, at the first of 100, 300 and 600 K where it passes 40%. The test's supercell is smaller than the phonons', and has harmonic constants of its own. A large share need not shift an element's mean frequency much.

| T (K) | All atoms of S35 | H | N | O | Na | Hg |
| --- | --- | --- | --- | --- | --- | --- |
| 100 | 31% | 61% | 22% | 34% | 35% | 28% |
| 300 | 48% | 60% | 29% | 57% | 79% | 46% |

Texture, absorption, anomalous scattering and diffuse scattering are left out. No thermal expansion could be calculated for S35, so its cell is the static one, and a warm sample's lines would shift. Neutrons are strongly absorbed by natural Hg, and that absorption is left out. With the force constants interpolated between the supercell's own wave vectors, S35 has imaginary modes down to 0.19i THz, which are left out of any sum that meets them. At q = (−1/18, 1/18, 1/9) in the conventional cell's reciprocal axes, interpolation gives 0.19i THz, and a supercell that holds that wave vector gives 0.19 THz. So that mode is an artefact of the interpolation. In S35 48% of the rms force at 300 K isn't harmonic, so its values at that temperature and above are rough. For H in S35 61% of the rms force isn't harmonic at 100 K, so that element's motion is rough from there. No separate long-range electric term is added to the phonons, so the splitting of longitudinal from transverse optical modes is missing at Γ and rough near it. Ordinary hydrogen gives neutrons a large incoherent background, and the deuteride's strengths would differ.

## Local structure and the atoms' vibrations of polymorph S35

The phonons here are calculated in the learned interatomic potential that was used for the structure search.

Total scattering and X-ray absorption fine structure see distances between atoms, blurred by vibration. Neighbours tend to move together, so the blur is less than their separate motions would give. For two atoms joined by the unit vector d, the mean square relative displacement is σ² = d·U₁·d + d·U₂·d − 2⟨(d·u₁)(d·u₂)⟩, where U is an atom's own mean square displacement and the last term is summed over all the phonons with their phases.

### Polymorph S35

The phonons are the learned potential's, from a supercell of 3472 atoms and a mesh of 8×8×6 wave vectors. Distances are those of its static structure, with no thermal expansion.

#### Near contacts

Each row is a set of contacts that symmetry makes equal, in the first shell of its two elements. Two elements are listed if their shortest distance is within 1.25 times the larger of their nearest-neighbour distances. A shell ends at the widest gap in their distances that begins within 1.35 times the shortest. σ² is in Å². The last column is the share of the two atoms' separate motion at 300 K that their moving together removes.

| Pair | Length (Å) | In the primitive cell | σ² at 20 K | σ² at 100 K | σ² at 200 K | σ² at 300 K | σ² at 450 K | σ² at 600 K | Correlation |
| --- | --- | --- | --- | --- | --- | --- | --- | --- | --- |
| H–O | 0.966 | 1 | 0.0047 | 0.0047 | 0.0047 | 0.0047 | 0.0047 | 0.0047 | 93% |
| H–O | 0.983 | 1 | 0.0052 | 0.0052 | 0.0052 | 0.0052 | 0.0052 | 0.0052 | 91% |
| Na–H | 2.672 | 1 | 0.0224 | 0.0238 | 0.0277 | 0.0328 | 0.0417 | 0.0515 | 48% |
| Na–H | 2.738 | 1 | 0.0282 | 0.0312 | 0.0378 | 0.0467 | 0.0622 | 0.0788 | 55% |
| Na–H | 2.825 | 1 | 0.0342 | 0.0405 | 0.0537 | 0.0699 | 0.0967 | 0.1248 | 70% |
| Hg–H | 2.423 | 1 | 0.0130 | 0.0131 | 0.0133 | 0.0137 | 0.0149 | 0.0166 | 80% |
| Hg–H | 2.492 | 1 | 0.0127 | 0.0131 | 0.0138 | 0.0147 | 0.0165 | 0.0188 | 76% |
| Hg–H | 2.585 | 1 | 0.0150 | 0.0158 | 0.0173 | 0.0193 | 0.0229 | 0.0271 | 66% |
| N–O | 1.215 | 1 | 0.0015 | 0.0015 | 0.0016 | 0.0016 | 0.0016 | 0.0017 | 97% |
| N–O | 1.220 | 1 | 0.0016 | 0.0016 | 0.0016 | 0.0016 | 0.0016 | 0.0017 | 97% |
| N–O | 1.227 | 1 | 0.0016 | 0.0016 | 0.0016 | 0.0016 | 0.0017 | 0.0018 | 97% |
| N–O | 1.228 | 1 | 0.0016 | 0.0016 | 0.0016 | 0.0017 | 0.0017 | 0.0018 | 98% |
| N–O | 1.229 | 1 | 0.0016 | 0.0016 | 0.0016 | 0.0016 | 0.0017 | 0.0018 | 97% |
| N–O | 1.232 | 1 | 0.0016 | 0.0016 | 0.0016 | 0.0016 | 0.0017 | 0.0018 | 97% |
| N–O | 1.235 | 1 | 0.0016 | 0.0017 | 0.0017 | 0.0017 | 0.0018 | 0.0019 | 97% |
| N–O | 1.235 | 1 | 0.0016 | 0.0016 | 0.0016 | 0.0016 | 0.0017 | 0.0018 | 98% |
| N–O | 1.236 | 1 | 0.0016 | 0.0016 | 0.0016 | 0.0017 | 0.0017 | 0.0018 | 97% |
| N–O | 1.237 | 1 | 0.0016 | 0.0016 | 0.0016 | 0.0017 | 0.0017 | 0.0018 | 97% |
| N–O | 1.237 | 1 | 0.0016 | 0.0016 | 0.0017 | 0.0017 | 0.0018 | 0.0019 | 97% |
| N–O | 1.240 | 1 | 0.0016 | 0.0016 | 0.0017 | 0.0017 | 0.0017 | 0.0018 | 96% |
| N–O | 1.241 | 1 | 0.0016 | 0.0016 | 0.0017 | 0.0017 | 0.0017 | 0.0018 | 96% |
| N–O | 1.241 | 1 | 0.0017 | 0.0017 | 0.0017 | 0.0018 | 0.0019 | 0.0021 | 97% |
| N–O | 1.244 | 1 | 0.0017 | 0.0017 | 0.0017 | 0.0017 | 0.0018 | 0.0019 | 97% |
| N–O | 1.244 | 1 | 0.0017 | 0.0017 | 0.0017 | 0.0017 | 0.0018 | 0.0019 | 98% |
| N–O | 1.245 | 1 | 0.0017 | 0.0017 | 0.0017 | 0.0017 | 0.0018 | 0.0019 | 96% |
| N–O | 1.248 | 1 | 0.0017 | 0.0017 | 0.0017 | 0.0017 | 0.0018 | 0.0019 | 97% |
| N–O | 1.248 | 1 | 0.0017 | 0.0017 | 0.0018 | 0.0018 | 0.0019 | 0.0021 | 97% |
| N–O | 1.249 | 1 | 0.0017 | 0.0017 | 0.0017 | 0.0018 | 0.0019 | 0.0020 | 96% |
| N–O | 1.249 | 1 | 0.0017 | 0.0017 | 0.0018 | 0.0018 | 0.0019 | 0.0021 | 97% |
| N–O | 1.252 | 1 | 0.0017 | 0.0017 | 0.0017 | 0.0017 | 0.0018 | 0.0019 | 96% |
| N–O | 1.255 | 1 | 0.0017 | 0.0017 | 0.0017 | 0.0018 | 0.0018 | 0.0020 | 96% |
| N–O | 1.255 | 1 | 0.0017 | 0.0018 | 0.0018 | 0.0019 | 0.0020 | 0.0022 | 98% |
| N–O | 1.257 | 1 | 0.0018 | 0.0018 | 0.0019 | 0.0019 | 0.0021 | 0.0023 | 97% |
| N–O | 1.258 | 1 | 0.0018 | 0.0018 | 0.0018 | 0.0019 | 0.0020 | 0.0022 | 97% |
| N–O | 1.262 | 1 | 0.0018 | 0.0018 | 0.0018 | 0.0018 | 0.0019 | 0.0020 | 96% |
| N–O | 1.263 | 1 | 0.0018 | 0.0018 | 0.0019 | 0.0019 | 0.0021 | 0.0023 | 96% |
| N–O | 1.267 | 1 | 0.0018 | 0.0019 | 0.0019 | 0.0020 | 0.0021 | 0.0023 | 96% |
| N–O | 1.271 | 1 | 0.0019 | 0.0019 | 0.0019 | 0.0020 | 0.0022 | 0.0024 | 96% |
| N–O | 1.272 | 1 | 0.0018 | 0.0019 | 0.0019 | 0.0019 | 0.0021 | 0.0022 | 96% |
| N–O | 1.273 | 1 | 0.0018 | 0.0018 | 0.0019 | 0.0019 | 0.0020 | 0.0022 | 95% |
| N–O | 1.276 | 1 | 0.0019 | 0.0019 | 0.0019 | 0.0020 | 0.0021 | 0.0023 | 97% |
| N–O | 1.290 | 1 | 0.0019 | 0.0020 | 0.0020 | 0.0021 | 0.0022 | 0.0024 | 96% |
| N–O | 1.296 | 1 | 0.0020 | 0.0020 | 0.0020 | 0.0021 | 0.0022 | 0.0025 | 97% |
| N–O | 1.299 | 1 | 0.0020 | 0.0020 | 0.0020 | 0.0020 | 0.0022 | 0.0024 | 96% |
| Na–N | 2.821 | 1 | 0.0055 | 0.0065 | 0.0094 | 0.0128 | 0.0182 | 0.0237 | 72% |
| Na–N | 2.908 | 1 | 0.0065 | 0.0083 | 0.0127 | 0.0178 | 0.0257 | 0.0338 | 66% |
| Na–N | 2.909 | 1 | 0.0066 | 0.0083 | 0.0127 | 0.0178 | 0.0257 | 0.0338 | 67% |
| Na–N | 2.923 | 1 | 0.0069 | 0.0089 | 0.0140 | 0.0197 | 0.0285 | 0.0375 | 65% |
| Na–N | 2.941 | 1 | 0.0076 | 0.0132 | 0.0226 | 0.0327 | 0.0480 | 0.0635 | 44% |
| Na–N | 2.969 | 1 | 0.0068 | 0.0104 | 0.0171 | 0.0243 | 0.0355 | 0.0468 | 60% |
| Na–N | 2.978 | 1 | 0.0067 | 0.0096 | 0.0154 | 0.0219 | 0.0318 | 0.0419 | 57% |
| Na–N | 3.086 | 1 | 0.0074 | 0.0104 | 0.0168 | 0.0239 | 0.0349 | 0.0461 | 60% |
| Na–N | 3.097 | 1 | 0.0090 | 0.0188 | 0.0339 | 0.0495 | 0.0733 | 0.0972 | 32% |
| Na–N | 3.120 | 1 | 0.0091 | 0.0153 | 0.0267 | 0.0387 | 0.0571 | 0.0756 | 66% |
| Na–N | 3.144 | 1 | 0.0076 | 0.0119 | 0.0200 | 0.0287 | 0.0420 | 0.0555 | 41% |
| Na–N | 3.241 | 1 | 0.0072 | 0.0099 | 0.0158 | 0.0223 | 0.0325 | 0.0428 | 57% |
| Na–N | 3.241 | 1 | 0.0221 | 0.0719 | 0.1397 | 0.2082 | 0.3113 | 0.4146 | −12% |
| Na–N | 3.243 | 1 | 0.0065 | 0.0084 | 0.0128 | 0.0179 | 0.0258 | 0.0339 | 60% |
| Na–N | 3.254 | 1 | 0.0069 | 0.0105 | 0.0172 | 0.0245 | 0.0358 | 0.0473 | 52% |
| Na–N | 3.259 | 1 | 0.0076 | 0.0116 | 0.0194 | 0.0278 | 0.0407 | 0.0538 | 46% |
| Na–N | 3.268 | 1 | 0.0063 | 0.0084 | 0.0129 | 0.0181 | 0.0261 | 0.0343 | 63% |
| Na–N | 3.277 | 1 | 0.0071 | 0.0099 | 0.0159 | 0.0225 | 0.0328 | 0.0432 | 61% |
| Na–N | 3.283 | 1 | 0.0071 | 0.0106 | 0.0172 | 0.0245 | 0.0357 | 0.0470 | 65% |
| Na–N | 3.288 | 1 | 0.0085 | 0.0143 | 0.0247 | 0.0358 | 0.0527 | 0.0698 | 36% |
| Na–N | 3.292 | 1 | 0.0075 | 0.0125 | 0.0211 | 0.0304 | 0.0446 | 0.0590 | 57% |
| Na–N | 3.302 | 1 | 0.0069 | 0.0098 | 0.0158 | 0.0225 | 0.0327 | 0.0431 | 61% |
| Na–N | 3.324 | 1 | 0.0081 | 0.0125 | 0.0210 | 0.0301 | 0.0440 | 0.0582 | 49% |
| Na–N | 3.324 | 1 | 0.0079 | 0.0119 | 0.0198 | 0.0284 | 0.0415 | 0.0548 | 50% |
| Na–N | 3.352 | 1 | 0.0061 | 0.0080 | 0.0121 | 0.0169 | 0.0243 | 0.0319 | 66% |
| Na–N | 3.362 | 1 | 0.0068 | 0.0095 | 0.0152 | 0.0216 | 0.0314 | 0.0413 | 58% |
| Na–N | 3.388 | 1 | 0.0080 | 0.0121 | 0.0202 | 0.0289 | 0.0423 | 0.0559 | 48% |
| Na–N | 3.434 | 1 | 0.0077 | 0.0112 | 0.0185 | 0.0264 | 0.0387 | 0.0511 | 54% |
| Na–N | 3.496 | 1 | 0.0098 | 0.0173 | 0.0304 | 0.0442 | 0.0653 | 0.0866 | 28% |
| Na–N | 3.566 | 1 | 0.0077 | 0.0114 | 0.0189 | 0.0271 | 0.0396 | 0.0523 | 61% |
| Na–N | 3.568 | 1 | 0.0076 | 0.0117 | 0.0195 | 0.0279 | 0.0409 | 0.0540 | 40% |
| Na–N | 3.586 | 1 | 0.0093 | 0.0165 | 0.0290 | 0.0421 | 0.0621 | 0.0822 | 23% |
| Na–O | 2.320 | 1 | 0.0067 | 0.0078 | 0.0111 | 0.0151 | 0.0216 | 0.0283 | 72% |
| Na–O | 2.322 | 1 | 0.0064 | 0.0075 | 0.0107 | 0.0146 | 0.0209 | 0.0273 | 71% |
| Na–O | 2.342 | 1 | 0.0068 | 0.0082 | 0.0121 | 0.0167 | 0.0239 | 0.0314 | 72% |
| Na–O | 2.352 | 1 | 0.0065 | 0.0077 | 0.0112 | 0.0154 | 0.0221 | 0.0289 | 76% |
| Na–O | 2.355 | 1 | 0.0068 | 0.0082 | 0.0122 | 0.0168 | 0.0242 | 0.0318 | 70% |
| Na–O | 2.357 | 1 | 0.0065 | 0.0078 | 0.0112 | 0.0153 | 0.0218 | 0.0285 | 76% |
| Na–O | 2.362 | 1 | 0.0076 | 0.0088 | 0.0128 | 0.0177 | 0.0254 | 0.0334 | 67% |
| Na–O | 2.364 | 1 | 0.0064 | 0.0076 | 0.0111 | 0.0152 | 0.0218 | 0.0285 | 69% |
| Na–O | 2.364 | 1 | 0.0071 | 0.0081 | 0.0113 | 0.0153 | 0.0218 | 0.0286 | 71% |
| Na–O | 2.373 | 1 | 0.0074 | 0.0090 | 0.0133 | 0.0185 | 0.0266 | 0.0350 | 70% |
| Na–O | 2.376 | 1 | 0.0075 | 0.0091 | 0.0136 | 0.0189 | 0.0272 | 0.0358 | 70% |
| Na–O | 2.382 | 1 | 0.0066 | 0.0078 | 0.0113 | 0.0155 | 0.0221 | 0.0290 | 73% |
| Na–O | 2.389 | 1 | 0.0077 | 0.0106 | 0.0170 | 0.0242 | 0.0353 | 0.0466 | 63% |
| Na–O | 2.391 | 1 | 0.0068 | 0.0080 | 0.0114 | 0.0156 | 0.0222 | 0.0291 | 63% |
| Na–O | 2.400 | 1 | 0.0069 | 0.0084 | 0.0123 | 0.0169 | 0.0243 | 0.0318 | 66% |
| Na–O | 2.416 | 1 | 0.0075 | 0.0092 | 0.0136 | 0.0189 | 0.0273 | 0.0359 | 65% |
| Na–O | 2.416 | 1 | 0.0087 | 0.0110 | 0.0171 | 0.0241 | 0.0350 | 0.0461 | 62% |
| Na–O | 2.421 | 1 | 0.0078 | 0.0098 | 0.0149 | 0.0209 | 0.0302 | 0.0398 | 77% |
| Na–O | 2.422 | 1 | 0.0073 | 0.0088 | 0.0131 | 0.0181 | 0.0261 | 0.0343 | 62% |
| Na–O | 2.422 | 1 | 0.0081 | 0.0105 | 0.0166 | 0.0235 | 0.0342 | 0.0451 | 63% |
| Na–O | 2.431 | 1 | 0.0081 | 0.0098 | 0.0145 | 0.0201 | 0.0290 | 0.0381 | 72% |
| Na–O | 2.435 | 1 | 0.0078 | 0.0101 | 0.0157 | 0.0221 | 0.0321 | 0.0422 | 63% |
| Na–O | 2.436 | 1 | 0.0090 | 0.0119 | 0.0189 | 0.0268 | 0.0391 | 0.0516 | 66% |
| Na–O | 2.455 | 1 | 0.0094 | 0.0132 | 0.0216 | 0.0309 | 0.0453 | 0.0598 | 47% |
| Na–O | 2.460 | 1 | 0.0084 | 0.0105 | 0.0161 | 0.0226 | 0.0328 | 0.0432 | 62% |
| Na–O | 2.462 | 1 | 0.0088 | 0.0133 | 0.0222 | 0.0319 | 0.0468 | 0.0619 | 41% |
| Na–O | 2.475 | 1 | 0.0087 | 0.0117 | 0.0186 | 0.0263 | 0.0383 | 0.0506 | 68% |
| Na–O | 2.484 | 1 | 0.0085 | 0.0113 | 0.0178 | 0.0251 | 0.0365 | 0.0482 | 54% |
| Na–O | 2.499 | 1 | 0.0087 | 0.0118 | 0.0189 | 0.0268 | 0.0392 | 0.0517 | 52% |
| Na–O | 2.503 | 1 | 0.0087 | 0.0113 | 0.0178 | 0.0252 | 0.0366 | 0.0483 | 61% |
| Na–O | 2.526 | 1 | 0.0108 | 0.0163 | 0.0276 | 0.0399 | 0.0587 | 0.0777 | 78% |
| Na–O | 2.530 | 1 | 0.0109 | 0.0154 | 0.0255 | 0.0366 | 0.0539 | 0.0713 | 44% |
| Na–O | 2.532 | 1 | 0.0093 | 0.0132 | 0.0215 | 0.0307 | 0.0449 | 0.0593 | 52% |
| Na–O | 2.542 | 1 | 0.0104 | 0.0155 | 0.0260 | 0.0374 | 0.0550 | 0.0728 | 50% |
| Na–O | 2.584 | 1 | 0.0108 | 0.0161 | 0.0272 | 0.0392 | 0.0577 | 0.0764 | 39% |
| Na–O | 2.587 | 1 | 0.0102 | 0.0172 | 0.0297 | 0.0430 | 0.0634 | 0.0840 | 30% |
| Na–O | 2.661 | 1 | 0.0125 | 0.0230 | 0.0411 | 0.0602 | 0.0891 | 0.1183 | 14% |
| Na–O | 2.680 | 1 | 0.0147 | 0.0270 | 0.0487 | 0.0714 | 0.1060 | 0.1407 | 24% |
| Na–O | 2.755 | 1 | 0.0131 | 0.0244 | 0.0437 | 0.0639 | 0.0947 | 0.1258 | 14% |
| Na–O | 2.767 | 1 | 0.0288 | 0.0939 | 0.1827 | 0.2725 | 0.4076 | 0.5430 | −22% |
| Na–O | 2.795 | 1 | 0.0097 | 0.0171 | 0.0296 | 0.0430 | 0.0634 | 0.0840 | 35% |
| Na–O | 2.798 | 1 | 0.0233 | 0.0733 | 0.1421 | 0.2117 | 0.3165 | 0.4215 | −15% |
| Na–O | 2.799 | 1 | 0.0175 | 0.0412 | 0.0773 | 0.1143 | 0.1704 | 0.2266 | 10% |
| Na–O | 2.834 | 1 | 0.0134 | 0.0261 | 0.0473 | 0.0693 | 0.1028 | 0.1366 | 20% |
| Na–O | 2.857 | 1 | 0.0219 | 0.0638 | 0.1225 | 0.1822 | 0.2721 | 0.3623 | −18% |
| Na–O | 2.971 | 1 | 0.0236 | 0.0705 | 0.1359 | 0.2023 | 0.3023 | 0.4025 | −30% |
| Na–O | 2.980 | 1 | 0.0149 | 0.0299 | 0.0547 | 0.0804 | 0.1195 | 0.1588 | 5% |
| Na–O | 3.088 | 1 | 0.0143 | 0.0276 | 0.0500 | 0.0735 | 0.1091 | 0.1449 | 9% |
| Hg–O | 2.004 | 1 | 0.0020 | 0.0020 | 0.0022 | 0.0024 | 0.0030 | 0.0036 | 94% |
| Hg–O | 2.061 | 1 | 0.0023 | 0.0026 | 0.0032 | 0.0039 | 0.0052 | 0.0066 | 91% |
| Hg–O | 2.089 | 1 | 0.0023 | 0.0025 | 0.0029 | 0.0036 | 0.0048 | 0.0061 | 92% |
| Hg–O | 2.136 | 1 | 0.0029 | 0.0036 | 0.0049 | 0.0065 | 0.0091 | 0.0119 | 87% |
| Hg–O | 2.216 | 1 | 0.0033 | 0.0043 | 0.0061 | 0.0083 | 0.0117 | 0.0153 | 82% |
| Hg–O | 2.245 | 1 | 0.0036 | 0.0052 | 0.0080 | 0.0112 | 0.0161 | 0.0212 | 78% |
| Hg–O | 2.253 | 1 | 0.0036 | 0.0054 | 0.0085 | 0.0119 | 0.0172 | 0.0227 | 75% |
| Hg–O | 2.276 | 1 | 0.0041 | 0.0063 | 0.0102 | 0.0144 | 0.0209 | 0.0276 | 74% |
| Hg–O | 2.320 | 1 | 0.0039 | 0.0049 | 0.0072 | 0.0098 | 0.0141 | 0.0185 | 81% |
| Hg–O | 2.367 | 1 | 0.0047 | 0.0080 | 0.0135 | 0.0194 | 0.0285 | 0.0376 | 66% |
| Hg–O | 2.420 | 1 | 0.0046 | 0.0067 | 0.0108 | 0.0152 | 0.0222 | 0.0293 | 71% |
| Hg–O | 2.481 | 1 | 0.0049 | 0.0077 | 0.0127 | 0.0181 | 0.0265 | 0.0350 | 61% |
| Hg–O | 2.502 | 1 | 0.0060 | 0.0098 | 0.0167 | 0.0241 | 0.0355 | 0.0470 | 57% |
| Hg–O | 2.505 | 1 | 0.0054 | 0.0095 | 0.0165 | 0.0239 | 0.0352 | 0.0466 | 53% |
| Hg–O | 2.516 | 1 | 0.0062 | 0.0106 | 0.0183 | 0.0265 | 0.0391 | 0.0518 | 55% |

Where a shell is narrow, a measurement sees its thermal σ² and the static variance of its lengths added together. By kind, and split at any gap of over 0.2 Å, these are:

| Pair | Contacts in the primitive cell | Mean length (Å) | Static variance (Å²) | Thermal σ² at 20 K (Å²) | At 300 K | Range of lengths (Å) | Range of σ² at 300 K |
| --- | --- | --- | --- | --- | --- | --- | --- |
| H–O | 2 | 0.974 | 0.0001 | 0.0050 | 0.0050 | 0.966 to 0.983 | 0.0047 to 0.0052 |
| Na–H | 3 | 2.745 | 0.0039 | 0.0283 | 0.0498 | 2.672 to 2.825 | 0.0328 to 0.0699 |
| Hg–H | 3 | 2.500 | 0.0044 | 0.0136 | 0.0159 | 2.423 to 2.585 | 0.0137 to 0.0193 |
| N–O | 36 | 1.251 | 0.0004 | 0.0017 | 0.0018 | 1.215 to 1.299 | 0.0016 to 0.0021 |
| Na–N | 32 | 3.226 | 0.0407 | 0.0079 | 0.0324 | 2.821 to 3.586 | 0.0128 to 0.2082 |
| Na–O | 48 | 2.531 | 0.0377 | 0.0104 | 0.0476 | 2.320 to 3.088 | 0.0146 to 0.2725 |
| Hg–O | 15 | 2.293 | 0.0273 | 0.0040 | 0.0133 | 2.004 to 2.516 | 0.0024 to 0.0265 |

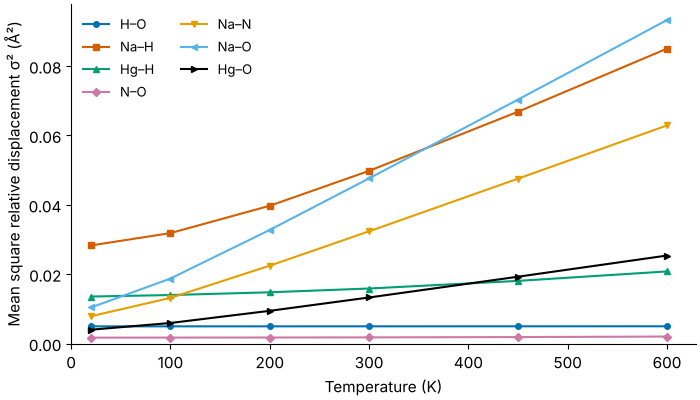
The mean σ² of each kind of near contact in S35. A stiff bond has a small value that rises slowly.

#### Pair distribution

Every pair within 13.5 Å adds a Gaussian of variance σ² at its distance. With ρᵢⱼ(r) the pairs of two elements per Å and per atom, each counted from both of its atoms, ρ the atoms per Å³ and w an element's weight, G(r) = Σ wᵢ·wⱼ·ρᵢⱼ(r)/(⟨w⟩²·r) − 4πr·ρ. Here ρ = 1/12.419. For X-rays w is taken as the atomic number, and for neutrons it is the natural element's scattering length in pymatgen's table. That length is negative for H, whose pairs with the other elements give negative peaks. At 300 K, in 1/Å²:

| r (Å) | X-rays | neutrons |
| --- | --- | --- |
| 1.20 | 0.49 | 5.06 |
| 1.30 | 0.17 | 4.18 |
| 1.40 | −1.39 | −1.33 |
| 1.50 | −1.52 | −1.52 |
| 1.60 | −1.62 | −1.63 |
| 1.70 | −1.72 | −1.75 |
| 1.80 | −1.81 | −1.85 |
| 1.90 | −1.82 | −1.90 |
| 2.00 | −0.89 | −1.52 |
| 2.10 | 0.31 | 0.16 |
| 2.20 | 0.98 | 1.40 |
| 2.30 | 0.03 | −1.03 |
| 2.40 | 0.00 | −1.18 |
| 2.50 | −0.19 | −1.34 |
| 2.60 | −0.36 | −1.35 |
| 2.70 | −0.28 | −0.96 |
| 2.80 | 0.16 | −0.20 |
| 2.90 | 0.47 | 0.46 |
| 3.00 | 0.38 | 0.75 |
| 3.10 | 0.17 | 0.92 |
| 3.20 | −0.11 | 0.97 |
| 3.30 | −0.36 | 0.88 |
| 3.40 | −0.38 | 0.66 |
| 3.50 | 0.00 | 0.36 |
| 3.60 | 0.17 | 0.05 |
| 3.70 | −0.44 | −0.22 |
| 3.80 | −1.07 | −0.33 |
| 3.90 | −1.10 | −0.19 |
| 4.00 | −0.66 | 0.12 |
| 4.10 | −0.39 | 0.32 |
| 4.20 | −0.39 | 0.31 |
| 4.30 | −0.50 | 0.21 |
| 4.40 | −0.43 | 0.16 |
| 4.50 | −0.09 | 0.21 |
| 4.60 | 0.27 | 0.31 |
| 4.70 | 0.40 | 0.39 |
| 4.80 | 0.25 | 0.40 |
| 4.90 | −0.02 | 0.36 |
| 5.00 | −0.21 | 0.33 |
| 5.10 | −0.22 | 0.31 |
| 5.20 | −0.10 | 0.23 |
| 5.30 | 0.04 | 0.08 |
| 5.40 | 0.06 | −0.12 |
| 5.50 | −0.06 | −0.32 |
| 5.60 | −0.18 | −0.50 |
| 5.70 | −0.15 | −0.63 |
| 5.80 | 0.06 | −0.68 |
| 5.90 | 0.36 | −0.64 |
| 6.00 | 0.54 | −0.56 |
| 6.10 | 0.49 | −0.49 |
| 6.20 | 0.24 | −0.44 |
| 6.30 | −0.11 | −0.39 |
| 6.40 | −0.33 | −0.32 |
| 6.50 | −0.24 | −0.21 |
| 6.60 | 0.08 | −0.10 |
| 6.70 | 0.37 | −0.01 |
| 6.80 | 0.46 | 0.06 |
| 6.90 | 0.35 | 0.14 |
| 7.00 | 0.13 | 0.24 |
| 7.10 | −0.15 | 0.32 |
| 7.20 | −0.49 | 0.32 |
| 7.30 | −0.85 | 0.21 |
| 7.40 | −1.16 | 0.05 |
| 7.50 | −1.27 | −0.08 |
| 7.60 | −1.04 | −0.07 |
| 7.70 | −0.35 | 0.14 |
| 7.80 | 0.70 | 0.51 |
| 7.90 | 1.81 | 0.91 |
| 8.00 | 2.56 | 1.21 |

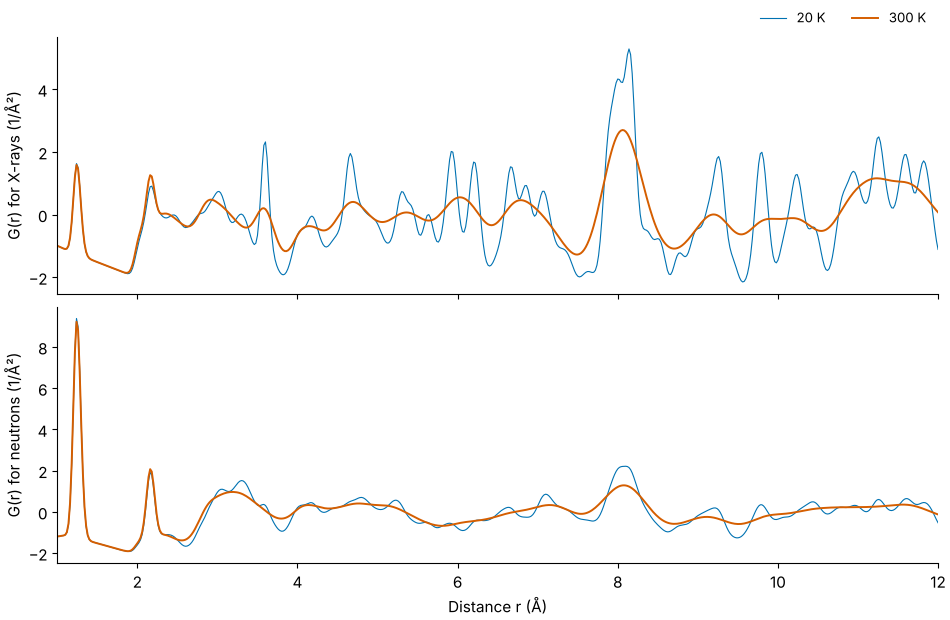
The reduced pair distribution function of S35 at 20 and 300 K, weighted for X-rays and for neutrons. The peaks' widths come from harmonic vibration alone, with no instrument's blur.

#### Kinetic energies and isotopes

An atom's kinetic energy K is half of its share of every mode's energy, and its mean force constant is its mass times its mean square angular frequency. K exceeds the classical 3kT/2 by an amount that, when hot, goes as the force constant over the mass, so among one element's sites the stiffest draws the heavy isotopes most. Modes too soft to count elsewhere are given their classical energy here. For a nominal isotope one unit heavier than the element's mean mass m, whether or not it has one, ln β = (K/kT − 3/2)/(m + 1), to first order in the mass. For the first site below at 300 K that is (159.637/25.852 − 1.5)/(1.01 + 1) = 2328.21×10⁻³. Between two phases at equilibrium the difference of their 1000 ln β is the vibrational part of the fractionation, per thousand. In the heaviest elements the nucleus's size matters more.

| Element | Atoms | Nearest neighbour (Å) | K at 20 K (meV) | K at 300 K | K at 600 K | Force constant (N/m) | 1000 ln β at 300 K | At 600 K |
| --- | --- | --- | --- | --- | --- | --- | --- | --- |
| H | 1 | 0.966 | 154.693 | 159.637 | 176.830 | 287 | 2328.21 | 956.20 |
| H | 1 | 0.983 | 161.504 | 163.454 | 175.962 | 259 | 2401.74 | 947.84 |
| N | 1 | 1.241 | 88.587 | 96.215 | 115.448 | 976 | 148.05 | 48.84 |
| N | 1 | 1.237 | 88.101 | 95.654 | 114.981 | 962 | 146.60 | 48.23 |
| N | 1 | 1.227 | 87.948 | 95.423 | 114.855 | 960 | 146.01 | 48.07 |
| N | 1 | 1.235 | 87.501 | 94.996 | 114.446 | 947 | 144.91 | 47.54 |
| N | 1 | 1.229 | 87.352 | 95.079 | 114.626 | 955 | 145.12 | 47.78 |
| N | 1 | 1.244 | 87.853 | 95.623 | 114.952 | 961 | 146.52 | 48.20 |
| N | 1 | 1.215 | 87.332 | 94.929 | 114.525 | 953 | 144.73 | 47.65 |
| N | 1 | 1.228 | 87.586 | 95.202 | 114.771 | 961 | 145.44 | 47.96 |
| N | 1 | 1.237 | 87.993 | 95.610 | 115.007 | 965 | 146.49 | 48.27 |
| N | 1 | 1.235 | 88.535 | 95.932 | 115.210 | 970 | 147.32 | 48.53 |
| N | 1 | 1.240 | 87.871 | 95.485 | 114.893 | 961 | 146.17 | 48.12 |
| N | 1 | 1.220 | 87.797 | 95.141 | 114.626 | 954 | 145.28 | 47.78 |
| O | 1 | 1.248 | 43.080 | 60.767 | 91.080 | 380 | 50.04 | 15.39 |
| O | 1 | 1.299 | 46.167 | 61.125 | 90.787 | 362 | 50.85 | 15.05 |
| O | 1 | 1.273 | 44.010 | 60.489 | 90.647 | 363 | 49.40 | 14.89 |
| O | 1 | 1.232 | 43.078 | 61.256 | 91.613 | 401 | 51.15 | 15.99 |
| O | 1 | 1.272 | 43.807 | 59.976 | 90.254 | 351 | 48.24 | 14.45 |
| O | 1 | 1.248 | 44.824 | 61.524 | 91.526 | 392 | 51.76 | 15.89 |
| O | 1 | 1.229 | 42.141 | 61.551 | 91.894 | 410 | 51.82 | 16.31 |
| O | 1 | 1.271 | 44.454 | 60.689 | 90.732 | 365 | 49.86 | 14.99 |
| O | 1 | 1.255 | 43.456 | 60.624 | 90.898 | 373 | 49.71 | 15.18 |
| O | 1 | 1.252 | 43.271 | 60.810 | 91.090 | 380 | 50.13 | 15.40 |
| O | 1 | 1.235 | 43.466 | 61.164 | 91.450 | 393 | 50.94 | 15.81 |
| O | 1 | 1.249 | 43.930 | 61.041 | 91.237 | 384 | 50.66 | 15.57 |
| O | 1 | 1.227 | 43.821 | 61.938 | 92.101 | 416 | 52.70 | 16.55 |
| O | 1 | 1.267 | 45.228 | 60.881 | 90.872 | 369 | 50.30 | 15.15 |
| O | 1 | 1.241 | 43.857 | 61.575 | 91.691 | 400 | 51.87 | 16.08 |
| O | 1 | 1.258 | 42.192 | 60.075 | 90.561 | 363 | 48.46 | 14.80 |
| O | 1 | 1.228 | 44.821 | 62.482 | 92.394 | 423 | 53.94 | 16.88 |
| O | 1 | 1.215 | 43.810 | 62.259 | 92.424 | 428 | 53.43 | 16.92 |
| O | 1 | 1.244 | 44.936 | 61.779 | 91.760 | 401 | 52.34 | 16.16 |
| O | 1 | 1.237 | 43.127 | 61.339 | 91.621 | 400 | 51.34 | 16.00 |
| O | 1 | 1.220 | 45.160 | 62.501 | 92.500 | 428 | 53.98 | 17.00 |
| O | 1 | 1.240 | 43.775 | 61.191 | 91.440 | 393 | 51.00 | 15.80 |
| O | 1 | 1.244 | 42.596 | 60.926 | 91.261 | 387 | 50.40 | 15.59 |
| O | 1 | 1.236 | 43.676 | 61.469 | 91.677 | 401 | 51.63 | 16.07 |
| O | 1 | 1.257 | 45.300 | 61.344 | 91.282 | 383 | 51.35 | 15.62 |
| O | 1 | 1.290 | 42.909 | 59.476 | 89.849 | 337 | 47.10 | 13.99 |
| O | 1 | 1.245 | 43.820 | 60.907 | 91.181 | 384 | 50.36 | 15.50 |
| O | 1 | 1.262 | 42.231 | 59.918 | 90.428 | 359 | 48.10 | 14.65 |
| O | 1 | 1.296 | 45.561 | 60.594 | 90.457 | 353 | 49.64 | 14.68 |
| O | 1 | 1.241 | 42.780 | 61.041 | 91.366 | 391 | 50.66 | 15.71 |
| O | 1 | 1.263 | 43.209 | 60.535 | 90.791 | 369 | 49.51 | 15.06 |
| O | 1 | 1.235 | 44.171 | 61.815 | 91.919 | 408 | 52.42 | 16.34 |
| O | 1 | 0.966 | 37.648 | 54.932 | 88.328 | 402 | 36.76 | 12.26 |
| O | 1 | 0.983 | 41.221 | 55.967 | 88.663 | 386 | 39.12 | 12.64 |
| O | 1 | 1.249 | 43.241 | 60.792 | 91.103 | 381 | 50.09 | 15.41 |
| O | 1 | 1.255 | 42.790 | 60.509 | 90.876 | 373 | 49.45 | 15.16 |
| O | 1 | 1.276 | 44.363 | 60.444 | 90.563 | 359 | 49.30 | 14.80 |
| O | 1 | 1.237 | 44.780 | 62.012 | 91.993 | 409 | 52.87 | 16.43 |
| Na | 1 | 2.352 | 15.720 | 41.180 | 78.780 | 45 | 3.87 | 0.99 |
| Na | 1 | 2.320 | 16.404 | 41.326 | 78.854 | 48 | 4.11 | 1.05 |
| Na | 1 | 2.342 | 16.507 | 41.381 | 78.883 | 49 | 4.20 | 1.07 |
| Na | 1 | 2.364 | 15.420 | 41.046 | 78.710 | 42 | 3.66 | 0.93 |
| Na | 1 | 2.421 | 12.457 | 40.392 | 78.378 | 30 | 2.60 | 0.66 |
| Na | 1 | 2.362 | 16.797 | 41.477 | 78.932 | 51 | 4.35 | 1.11 |
| Hg | 1 | 2.216 | 7.307 | 39.551 | 77.955 | 129 | 0.15 | 0.04 |
| Hg | 1 | 2.004 | 7.939 | 40.043 | 78.229 | 220 | 0.24 | 0.06 |
| Hg | 1 | 2.245 | 7.518 | 39.556 | 77.956 | 129 | 0.15 | 0.04 |
| Hg | 1 | 2.061 | 7.784 | 39.857 | 78.123 | 184 | 0.21 | 0.05 |

### Limits

As a test, six supercells were drawn from the harmonic phonons' own distribution of displacements, with zero-point motion. This is the rms force that the harmonic constants miss in them, as a share of the whole, at the first of 100, 300 and 600 K where it passes 40%. The test's supercell is smaller than the phonons', and has harmonic constants of its own. A large share need not shift an element's mean frequency much.

| T (K) | All atoms of S35 | H | N | O | Na | Hg |
| --- | --- | --- | --- | --- | --- | --- |
| 100 | 31% | 61% | 22% | 34% | 35% | 28% |
| 300 | 48% | 60% | 29% | 57% | 79% | 46% |

The motion is harmonic, so the peaks are symmetric. These values have no error bar of their own. With the force constants interpolated between the supercell's own wave vectors, S35 has imaginary modes down to 0.19i THz, which are left out of any sum that meets them. At q = (−1/18, 1/18, 1/9) in the conventional cell's reciprocal axes, interpolation gives 0.19i THz, and a supercell that holds that wave vector gives 0.19 THz. So that mode is an artefact of the interpolation. In S35 48% of the rms force at 300 K isn't harmonic, so its values at that temperature and above are rough. For H in S35 61% of the rms force isn't harmonic at 100 K, so that element's motion is rough from there. No separate long-range electric term is added to the phonons, so the splitting of longitudinal from transverse optical modes is missing at Γ and rough near it. The Na–O shell has no clear end, as the next distance after 3.088 Å is 3.293 Å. The Hg–O shell has no clear end, as the next distance after 2.516 Å is 2.622 Å. A shell ends at the widest gap in its distances that begins within 1.35 times the shortest. For loose contacts a small change of structure can move that end far, so their counts and means can't be compared between polymorphs. The Na–H contacts stop at 2.825 Å, and the next is at 3.943 Å. The Hg–H contacts stop at 2.585 Å, and the next is at 4.029 Å. Neutrons are strongly absorbed by natural Hg, and that absorption is left out. Hydrogen's ln β is rough, since it is first order in a mass that doubles.
